# Simulated properties of Zn4HI7, polymorph S12

The nominal charges in Zn4HI7 are Zn +2, H -1 and I -1. A structure search gave the polymorphs and their orderings their names. “The learned potential” is the interatomic potential of that search. These logs supplement a report on the compound, whose other calculations supply the inputs that aren't derived here.

S12, an ordered state, as relaxed in r²SCAN+rVV10 with no U, in fractional coordinates:
P1; a 5.224, b 7.451, c 22.397, α 95.9, β 90.8, γ 110.2
Zn 0.744 0.792 0.989
Zn 0.522 0.210 0.264
Zn 0.832 0.865 0.759
Zn 0.431 0.129 0.489
Zn 0.374 0.993 0.120
Zn 0.310 0.759 0.891
Zn 0.958 0.246 0.360
Zn 0.383 0.992 0.629
H 0.695 0.136 0.312
H 0.571 0.866 0.940
I 0.726 0.156 0.721
I 0.481 0.682 0.085
I 0.779 0.305 0.165
I 0.435 0.580 0.795
I 0.166 0.101 0.029
I 0.898 0.512 0.939
I 0.106 0.904 0.218
I 0.167 0.036 0.852
I 0.089 0.961 0.396
I 0.267 0.273 0.587
I 0.833 0.419 0.456
I 0.547 0.848 0.531
I 0.985 0.703 0.663
I 0.365 0.490 0.311
Zn has 4 H/I at 1.65–2.65 Å.
By those neighbours, the Zn polyhedra share corners and edges with one another and form sheets. All the bonds between cations and anions together form sheets.

A calculation below may use another cell or other axes, or relax the structure again.

## Thermal expansion and heat capacity of polymorph S12

The phonons here are calculated in the learned interatomic potential that was used for the structure search.

A harmonic crystal doesn't expand. A real one does because its frequencies change with strain, so that straining it can lower the phonons' free energy at the cost of some elastic energy. Two routes are taken. The first expands to first order about the static structure, which gives every direction. The second finds the least of the free energy over several volumes, which also gives the bulk modulus against temperature, but it keeps the static shape of the cell at each volume. Neither includes the change of frequency that the phonons' own amplitudes bring.

### Polymorph S12

The structure (P1, 24 atoms) was taken from DFT and relaxed again in the learned potential, since phonons need a structure at rest in the forces that are used. Its volume went from 33.864 to 33.440 Å³ per atom, a change of −1.3%, and the furthest that an atom moved within the cell was 0.039 Å. The conventional cell is then a = 5.229, b = 7.383 and c = 22.324 Å, with α = 96.0°, β = 90.9° and γ = 110.3°.

The force constants come from moving each of the 24 atoms of the primitive cell by ±0.02 Å along three axes, in a supercell of 240 atoms whose shortest repeat is 19.6 Å. On a mesh of 16×12×4 wave vectors, which avoids Γ, the frequencies reach 52.88 THz and average 5.38 THz. The lowest is 0.04 THz, so none on this mesh is imaginary.



The mesh's modes are spread as follows, per atom of the crystal. Each mode is divided among the elements by their shares of its kinetic energy.

| Frequency (THz) | All | H | Zn | I |
| --- | --- | --- | --- | --- |
| 0.00 to 1.76 | 1.0450 | 0.0007 | 0.2057 | 0.8387 |
| 1.76 to 3.53 | 0.5449 | 0.0008 | 0.1290 | 0.4152 |
| 3.53 to 5.29 | 0.6991 | 0.0015 | 0.3295 | 0.3682 |
| 5.29 to 7.05 | 0.4609 | 0.0002 | 0.3333 | 0.1275 |
| 12.34 to 14.10 | 0.0243 | 0.0241 | 0.0000 | 0.0002 |
| 14.10 to 15.87 | 0.0590 | 0.0587 | 0.0001 | 0.0003 |
| 26.44 to 28.21 | 0.0833 | 0.0812 | 0.0021 | 0.0000 |
| 51.13 to 52.89 | 0.0833 | 0.0828 | 0.0005 | 0.0000 |

#### Heat capacity and entropy

With x = hν/kT, a mode adds k·x²eˣ/(eˣ − 1)² to the heat capacity, k[x/(eˣ − 1) − ln(1 − e⁻ˣ)] to the entropy, and hν/2 + kT ln(1 − e⁻ˣ) to the free energy. These are averaged over the mesh, and given per atom. The mean square frequency is 113.81 THz², which corresponds to a Debye temperature of (h/k)·√(5⟨ν²⟩/3) = 661 K.

| T (K) | Free energy (meV) | Energy (meV) | Entropy (k) | Cv (k) | Cv (J/(g K)) |
| --- | --- | --- | --- | --- | --- |
| 0 | 33.39 | 33.39 | 0.0000 | 0.0000 | 0.0000 |
| 30 | 32.82 | 34.46 | 0.6357 | 0.9971 | 0.0864 |
| 40 | 32.13 | 35.45 | 0.9645 | 1.2925 | 0.1121 |
| 50 | 31.16 | 36.67 | 1.2800 | 1.5368 | 0.1332 |
| 75 | 27.61 | 40.50 | 1.9940 | 1.9784 | 0.1715 |
| 100 | 22.64 | 45.07 | 2.6026 | 2.2426 | 0.1944 |
| 125 | 16.46 | 50.09 | 3.1218 | 2.4043 | 0.2084 |
| 150 | 9.24 | 55.39 | 3.5701 | 2.5094 | 0.2175 |
| 200 | −7.80 | 66.50 | 4.3111 | 2.6351 | 0.2285 |
| 250 | −27.70 | 78.02 | 4.9075 | 2.7077 | 0.2347 |
| 300 | −49.95 | 89.80 | 5.4057 | 2.7558 | 0.2389 |
| 350 | −74.18 | 101.75 | 5.8333 | 2.7907 | 0.2419 |
| 400 | −100.14 | 113.84 | 6.2077 | 2.8177 | 0.2443 |
| 450 | −127.62 | 126.03 | 6.5409 | 2.8395 | 0.2462 |
| 500 | −156.46 | 138.30 | 6.8410 | 2.8576 | 0.2477 |
| 600 | −217.73 | 163.05 | 7.3647 | 2.8861 | 0.2502 |
| 700 | −283.16 | 188.02 | 7.8113 | 2.9074 | 0.2521 |
| 800 | −352.19 | 213.15 | 8.2006 | 2.9236 | 0.2535 |
| 900 | −424.37 | 238.40 | 8.5457 | 2.9361 | 0.2545 |
| 1000 | −499.37 | 263.74 | 8.8556 | 2.9460 | 0.2554 |

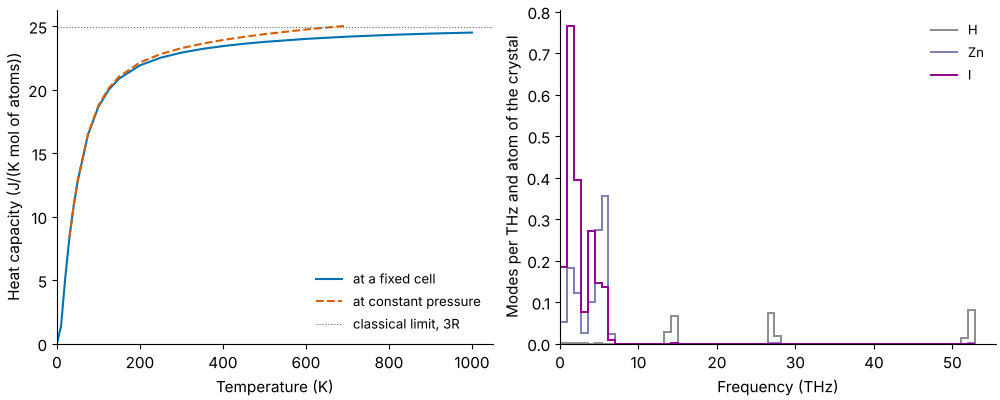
The lattice's heat capacity in S12 (left), and the density of the phonons from which it comes, divided among the elements by their shares of each mode's kinetic energy (right). The curve at constant pressure ends before the strain from warming passes 1.7% in the mean or 3% in one direction.

#### Stiffness

The cell was strained by ±0.6% in each of the six Voigt directions, with shears as engineering strains, and its atoms were relaxed each time. x, y and z are the Cartesian axes in which the conventional cell's unit vectors are a = (1.000, 0.000, 0.000), b = (−0.347, 0.938, 0.000), c = (−0.015, −0.117, 0.993). Stresses are in GPa, and positive in tension.

| Strain | xx | yy | zz | yz | xz | xy | Energy (meV/atom) | Largest shift (Å) |
| --- | --- | --- | --- | --- | --- | --- | --- | --- |
| +xx | 0.089 | 0.039 | 0.085 | 0.001 | 0.006 | −0.003 | 0.058 | 0.014 |
| −xx | −0.091 | −0.042 | −0.088 | −0.002 | −0.006 | 0.004 | 0.058 | 0.014 |
| +yy | 0.039 | 0.104 | 0.037 | 0.003 | 0.007 | −0.002 | 0.068 | 0.018 |
| −yy | −0.042 | −0.115 | −0.039 | −0.003 | −0.009 | 0.003 | 0.073 | 0.019 |
| +zz | 0.084 | 0.036 | 0.164 | −0.011 | 0.004 | −0.006 | 0.104 | 0.027 |
| −zz | −0.089 | −0.039 | −0.169 | 0.011 | −0.003 | 0.006 | 0.105 | 0.027 |
| +yz | 0.001 | 0.002 | −0.011 | 0.021 | −0.003 | 0.009 | 0.015 | 0.021 |
| −yz | −0.002 | −0.005 | 0.012 | −0.021 | 0.002 | −0.008 | 0.016 | 0.021 |
| +xz | 0.005 | 0.007 | 0.003 | −0.002 | 0.091 | −0.001 | 0.059 | 0.010 |
| −xz | −0.006 | −0.008 | −0.004 | 0.002 | −0.092 | 0.002 | 0.059 | 0.010 |
| +xy | −0.004 | −0.004 | −0.007 | 0.008 | −0.001 | 0.040 | 0.027 | 0.014 |
| −xy | 0.003 | 0.001 | 0.005 | −0.009 | 0.001 | −0.040 | 0.027 | 0.014 |

Each column of the stiffness is the difference between two such stresses over 0.012. So C₁₁ = (0.089 − (−0.091))/0.012 = 15.0 GPa. Making the matrix symmetric and giving it the relaxed structure's symmetry changes no entry by more than 0.1 GPa.

| C (GPa) | xx | yy | zz | yz | xz | xy |
| --- | --- | --- | --- | --- | --- | --- |
| xx | 15.0 | 6.8 | 14.4 | 0.3 | 0.9 | −0.6 |
| yy | 6.8 | 18.3 | 6.3 | 0.6 | 1.3 | −0.4 |
| zz | 14.4 | 6.3 | 27.8 | −1.9 | 0.6 | −1.0 |
| yz | 0.3 | 0.6 | −1.9 | 3.6 | −0.4 | 1.5 |
| xz | 0.9 | 1.3 | 0.6 | −0.4 | 15.3 | −0.2 |
| xy | −0.6 | −0.4 | −1.0 | 1.5 | −0.2 | 6.7 |

Its least eigenvalue is 2.5 GPa, so it resists every strain. Its inverse is the compliance S, and one over the sum of S's upper left nine entries is the static bulk modulus under even pressure, 11.4 GPa.

#### Grüneisen parameters

The force constants were calculated again in each of the twelve strained cells. A mode with eigenvector e and angular frequency ω then has γᵢ = −⟨e|∂D/∂εᵢ|e⟩/(2ω²) = −∂ln ω/∂εᵢ, where D is the dynamical matrix, and its volume parameter is the mean of γ along x, y and z. The optical modes at Γ are these. Modes within 0.005 THz share their mean. No separate long-range electric term is added to the phonons, so the splitting of longitudinal from transverse optical modes is missing at Γ and rough near it.

| Mode | THz | Mostly | γ xx | γ yy | γ zz | γ volume |
| --- | --- | --- | --- | --- | --- | --- |
| 4 | 0.42 | I 81% | 2.96 | 5.70 | 0.23 | 2.97 |
| 5 | 0.55 | I 76% | 2.19 | 3.37 | 1.18 | 2.25 |
| 6 | 0.75 | I 74% | 1.60 | 0.84 | 2.54 | 1.66 |
| 7 | 0.79 | I 82% | 0.73 | 0.40 | 0.81 | 0.64 |
| 8 | 0.97 | I 79% | 1.49 | 1.03 | 1.06 | 1.19 |
| 9 | 1.03 | I 77% | 1.88 | 2.53 | 1.99 | 2.14 |
| 10 | 1.07 | I 79% | 1.59 | 1.90 | 0.86 | 1.45 |
| 11 | 1.19 | I 81% | 1.45 | 0.73 | 1.36 | 1.18 |
| 12 | 1.33 | I 84% | 1.02 | 0.56 | 1.20 | 0.93 |
| 13 | 1.40 | I 84% | 0.98 | 0.67 | 1.57 | 1.07 |
| 14 | 1.45 | I 89% | 1.39 | 0.81 | 1.17 | 1.12 |
| 15 | 1.52 | I 82% | 0.92 | 0.54 | 0.61 | 0.69 |
| 16 | 1.53 | I 78% | 1.13 | 1.01 | 1.24 | 1.12 |
| 17 | 1.57 | I 74% | 0.75 | 0.60 | 0.38 | 0.58 |
| 18 | 1.59 | I 71% | 0.37 | 0.29 | 0.37 | 0.34 |
| 19 | 1.62 | I 86% | 1.42 | 1.20 | 1.72 | 1.45 |
| 20 | 1.67 | I 84% | 1.24 | 1.04 | 0.87 | 1.05 |
| 21 | 1.70 | I 88% | 1.24 | 0.61 | 1.86 | 1.24 |
| 22 | 1.74 | I 78% | 0.82 | 0.55 | 1.36 | 0.91 |
| 23 | 1.75 | I 85% | 1.18 | 0.80 | 1.22 | 1.07 |
| 24 | 1.77 | I 90% | 1.29 | 0.77 | 1.15 | 1.07 |
| 25 | 1.81 | I 76% | 0.72 | 0.66 | 0.55 | 0.64 |
| 26 | 1.84 | I 88% | 1.05 | 0.50 | 1.03 | 0.86 |
| 27 | 1.91 | I 80% | 0.73 | 0.48 | 1.09 | 0.76 |
| 28 | 1.96 | I 86% | 1.08 | 0.71 | 0.96 | 0.92 |
| 29 | 1.98 | I 67% | 0.37 | 0.31 | 0.69 | 0.46 |
| 30 | 2.02 | I 86% | 0.70 | 0.24 | 1.40 | 0.78 |
| 31 | 2.07 | I 69% | 0.57 | 0.48 | 0.64 | 0.56 |
| 32 | 2.14 | I 73% | 0.61 | 0.64 | 0.18 | 0.48 |
| 33 | 2.19 | I 65% | 0.30 | 0.35 | 0.14 | 0.26 |
| 34 | 2.24 | I 71% | 0.34 | 0.43 | 0.28 | 0.35 |
| 35 | 2.37 | I 72% | 0.18 | 0.19 | 0.37 | 0.25 |
| 36 | 2.40 | I 71% | 0.13 | 0.63 | −0.31 | 0.15 |
| 37 | 2.93 | I 71% | 0.30 | 0.37 | 0.23 | 0.30 |
| 38 | 2.94 | I 73% | 0.27 | 0.49 | 0.18 | 0.31 |
| 39 | 3.55 | I 98% | 0.51 | 0.57 | 0.76 | 0.62 |
| 40 | 3.70 | I 94% | 0.39 | 0.51 | 0.70 | 0.53 |
| 41 | 3.76 | I 96% | 0.50 | 0.61 | 0.88 | 0.67 |
| 42 | 3.92 | I 96% | 0.36 | 0.45 | 0.69 | 0.50 |
| 43 | 4.07 | I 53% | −0.09 | 0.60 | 0.57 | 0.36 |
| 44 | 4.13 | I 65% | 0.04 | 0.31 | 0.48 | 0.27 |
| 45 | 4.17 | Zn 56% | 0.06 | 0.71 | 0.94 | 0.57 |
| 46 | 4.22 | I 51% | 0.35 | 0.40 | 0.86 | 0.54 |
| 47 | 4.54 | Zn 56% | −0.05 | 0.69 | 1.19 | 0.61 |
| 48 | 4.75 | Zn 67% | 0.57 | 0.43 | 0.41 | 0.47 |
| 49 | 4.86 | Zn 61% | 0.04 | 0.41 | 0.71 | 0.39 |
| 50 | 4.87 | Zn 64% | −0.07 | 0.34 | 0.42 | 0.23 |
| 51 | 4.96 | Zn 65% | 0.05 | 0.39 | 0.77 | 0.40 |
| 52 | 4.98 | Zn 64% | 0.23 | 0.36 | 0.73 | 0.44 |
| 53 | 5.05 | Zn 66% | 0.36 | 0.29 | 0.56 | 0.40 |
| 54 | 5.21 | Zn 61% | 0.68 | 0.38 | 1.00 | 0.69 |
| 55 | 5.30 | Zn 67% | 0.62 | 0.29 | 0.79 | 0.57 |
| 56 | 5.45 | Zn 68% | 0.59 | 0.36 | 0.93 | 0.63 |
| 57 | 5.50 | Zn 70% | 0.47 | 0.24 | 0.52 | 0.41 |
| 58 | 5.65 | Zn 74% | 0.64 | 0.19 | 0.31 | 0.38 |
| 59 | 5.68 | Zn 73% | 0.50 | 0.20 | 0.27 | 0.32 |
| 60 | 5.70 | Zn 72% | 0.43 | 0.29 | 0.36 | 0.36 |
| 61 | 5.73 | Zn 73% | 0.50 | 0.33 | 0.35 | 0.39 |
| 62 | 5.85 | Zn 73% | 0.48 | 0.18 | 0.51 | 0.39 |
| 63 | 5.95 | Zn 74% | 0.52 | 0.26 | 0.61 | 0.47 |
| 64 | 6.01 | Zn 75% | 0.45 | 0.25 | 0.59 | 0.43 |
| 65 | 6.13 | Zn 73% | 0.49 | 0.40 | 0.35 | 0.41 |
| 66 | 6.22 | Zn 76% | 0.49 | 0.20 | 0.73 | 0.47 |
| 67 | 13.98 | H 99% | −0.65 | 0.00 | −0.56 | −0.40 |
| 68 | 14.43 | H 99% | −0.75 | −0.07 | −0.61 | −0.48 |
| 69 | 27.02 | H 98% | 1.30 | 0.30 | 0.58 | 0.73 |
| 70 | 27.35 | H 97% | 1.43 | 0.36 | 0.74 | 0.84 |
| 71 | 52.05 | H 99% | 0.42 | 0.10 | 0.44 | 0.32 |
| 72 | 52.83 | H 99% | 0.28 | 0.02 | 0.40 | 0.24 |

Over the whole mesh, with the branches numbered by frequency at each wave vector:

| Branch | Range (THz) | Mean γ | Its standard deviation | Heat capacity at 300 K (k) | Mostly |
| --- | --- | --- | --- | --- | --- |
| 1 | 0.04 to 0.77 | 1.66 | 2.21 | 0.986 | I 78% |
| 2 | 0.11 to 0.82 | 1.77 | 1.16 | 0.999 | I 79% |
| 3 | 0.21 to 0.86 | 1.74 | 1.14 | 0.999 | I 78% |
| 4 | 0.39 to 0.91 | 1.86 | 0.89 | 0.999 | I 78% |
| 5 | 0.49 to 0.98 | 1.72 | 0.90 | 0.999 | I 78% |
| 6 | 0.61 to 1.05 | 1.65 | 0.82 | 0.998 | I 79% |
| 7 | 0.72 to 1.09 | 1.59 | 0.64 | 0.998 | I 80% |
| 8 | 0.89 to 1.13 | 1.48 | 0.54 | 0.998 | I 80% |
| 9 | 0.95 to 1.19 | 1.40 | 0.39 | 0.997 | I 81% |
| 10 | 1.07 to 1.24 | 1.25 | 0.29 | 0.997 | I 81% |
| 11 | 1.13 to 1.29 | 1.10 | 0.23 | 0.997 | I 82% |
| 12 | 1.17 to 1.37 | 0.96 | 0.19 | 0.996 | I 83% |
| 13 | 1.23 to 1.41 | 0.99 | 0.25 | 0.996 | I 83% |
| 14 | 1.28 to 1.46 | 0.91 | 0.25 | 0.996 | I 83% |
| 15 | 1.31 to 1.50 | 0.82 | 0.25 | 0.996 | I 82% |
| 16 | 1.36 to 1.53 | 0.83 | 0.20 | 0.996 | I 81% |
| 17 | 1.39 to 1.57 | 0.91 | 0.20 | 0.995 | I 81% |
| 18 | 1.43 to 1.61 | 0.93 | 0.20 | 0.995 | I 81% |
| 19 | 1.47 to 1.65 | 0.98 | 0.22 | 0.995 | I 81% |
| 20 | 1.50 to 1.68 | 0.97 | 0.17 | 0.995 | I 81% |
| 21 | 1.53 to 1.71 | 0.96 | 0.23 | 0.995 | I 80% |
| 22 | 1.57 to 1.74 | 0.87 | 0.23 | 0.994 | I 79% |
| 23 | 1.60 to 1.75 | 0.84 | 0.23 | 0.994 | I 78% |
| 24 | 1.63 to 1.78 | 0.89 | 0.25 | 0.994 | I 80% |
| 25 | 1.66 to 1.85 | 0.88 | 0.24 | 0.994 | I 79% |
| 26 | 1.71 to 1.86 | 0.91 | 0.19 | 0.993 | I 80% |
| 27 | 1.77 to 1.92 | 0.70 | 0.15 | 0.993 | I 79% |
| 28 | 1.84 to 1.97 | 0.65 | 0.12 | 0.992 | I 77% |
| 29 | 1.93 to 2.07 | 0.58 | 0.16 | 0.992 | I 75% |
| 30 | 2.00 to 2.13 | 0.64 | 0.18 | 0.991 | I 77% |
| 31 | 2.06 to 2.18 | 0.56 | 0.09 | 0.990 | I 78% |
| 32 | 2.12 to 2.23 | 0.63 | 0.12 | 0.990 | I 78% |
| 33 | 2.17 to 2.30 | 0.52 | 0.24 | 0.989 | I 75% |
| 34 | 2.24 to 2.35 | 0.43 | 0.14 | 0.989 | I 74% |
| 35 | 2.34 to 2.41 | 0.34 | 0.06 | 0.988 | I 71% |
| 36 | 2.40 to 2.52 | 0.34 | 0.08 | 0.987 | I 75% |
| 37 | 2.88 to 2.93 | 0.24 | 0.02 | 0.982 | I 74% |
| 38 | 2.90 to 2.94 | 0.25 | 0.04 | 0.982 | I 74% |
| 39 | 3.51 to 3.56 | 0.54 | 0.05 | 0.974 | I 96% |
| 40 | 3.66 to 3.71 | 0.52 | 0.02 | 0.971 | I 94% |
| 41 | 3.73 to 3.77 | 0.59 | 0.02 | 0.971 | I 96% |
| 42 | 3.90 to 3.93 | 0.53 | 0.02 | 0.968 | I 96% |
| 43 | 4.05 to 4.16 | 0.46 | 0.07 | 0.964 | Zn 52% |
| 44 | 4.12 to 4.19 | 0.50 | 0.07 | 0.964 | I 50% |
| 45 | 4.16 to 4.26 | 0.43 | 0.05 | 0.963 | I 54% |
| 46 | 4.22 to 4.30 | 0.47 | 0.04 | 0.962 | I 54% |
| 47 | 4.54 to 4.66 | 0.53 | 0.04 | 0.956 | Zn 60% |
| 48 | 4.75 to 4.85 | 0.46 | 0.02 | 0.952 | Zn 65% |
| 49 | 4.82 to 4.88 | 0.40 | 0.06 | 0.951 | Zn 64% |
| 50 | 4.85 to 4.96 | 0.28 | 0.08 | 0.950 | Zn 66% |
| 51 | 4.93 to 5.00 | 0.33 | 0.07 | 0.949 | Zn 67% |
| 52 | 4.98 to 5.09 | 0.43 | 0.04 | 0.947 | Zn 65% |
| 53 | 5.00 to 5.18 | 0.41 | 0.06 | 0.946 | Zn 65% |
| 54 | 5.11 to 5.25 | 0.48 | 0.08 | 0.944 | Zn 66% |
| 55 | 5.17 to 5.30 | 0.51 | 0.07 | 0.943 | Zn 66% |
| 56 | 5.29 to 5.45 | 0.48 | 0.04 | 0.941 | Zn 68% |
| 57 | 5.33 to 5.51 | 0.46 | 0.04 | 0.939 | Zn 70% |
| 58 | 5.48 to 5.64 | 0.48 | 0.06 | 0.937 | Zn 70% |
| 59 | 5.56 to 5.67 | 0.43 | 0.04 | 0.935 | Zn 72% |
| 60 | 5.62 to 5.73 | 0.43 | 0.04 | 0.934 | Zn 73% |
| 61 | 5.70 to 5.84 | 0.46 | 0.04 | 0.932 | Zn 74% |
| 62 | 5.78 to 5.99 | 0.49 | 0.04 | 0.930 | Zn 73% |
| 63 | 5.83 to 6.10 | 0.47 | 0.05 | 0.928 | Zn 73% |
| 64 | 5.86 to 6.17 | 0.47 | 0.03 | 0.927 | Zn 74% |
| 65 | 5.92 to 6.27 | 0.44 | 0.02 | 0.925 | Zn 74% |
| 66 | 6.07 to 6.50 | 0.46 | 0.02 | 0.922 | Zn 75% |
| 67 | 13.90 to 14.16 | −0.37 | 0.01 | 0.667 | H 99% |
| 68 | 14.31 to 14.57 | −0.50 | 0.02 | 0.651 | H 99% |
| 69 | 26.84 to 27.13 | 0.73 | 0.00 | 0.256 | H 98% |
| 70 | 27.17 to 27.45 | 0.85 | 0.01 | 0.249 | H 97% |
| 71 | 51.87 to 52.16 | 0.32 | 0.00 | 0.017 | H 99% |
| 72 | 52.55 to 52.88 | 0.23 | 0.00 | 0.015 | H 99% |

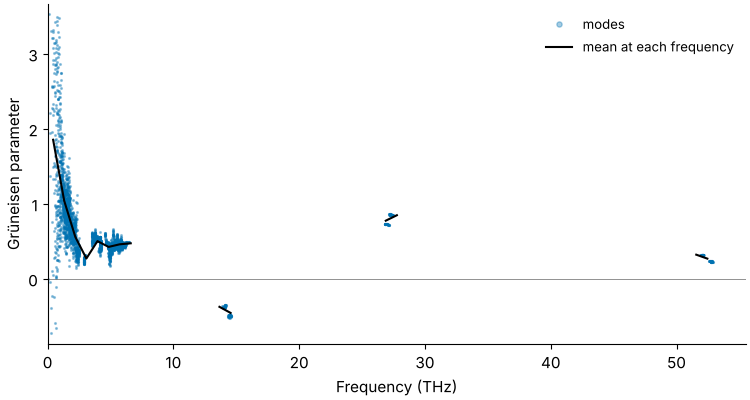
The volume Grüneisen parameters of 2,500 modes of S12 picked at random from the mesh, of which 16 lie outside the plot. A positive one softens as the crystal swells. Modes with a negative one hold 2.3% of the heat capacity at 300 K.

#### Expansion to first order

Warming at a fixed cell builds up a thermal pressure, positive in compression, whose slope with temperature is Σ c·γᵢ/V over the modes, where c is a mode's heat capacity. Letting the cell yield turns that into α = S·Σ c·γ/V. At 300 K, Cv = 2.7558 k per atom and V = 33.440 Å³ per atom, so Cv/V = 1.1378 MPa/K.

| Direction | γ, weighted by heat capacity | Thermal pressure's slope (MPa/K) | α (10⁻⁶/K) |
| --- | --- | --- | --- |
| xx | 0.676 | 0.769 | 26.53 |
| yy | 0.745 | 0.848 | 33.51 |
| zz | 0.787 | 0.895 | 10.52 |
| yz | −0.015 | −0.017 | −8.95 |
| xz | 0.046 | 0.052 | −1.69 |
| xy | −0.016 | −0.018 | 5.12 |

The first three add up to a volume coefficient of 70.6×10⁻⁶/K, and the shears are engineering strains. The tensor's principal values are 9.7, 25.7, 35.2×10⁻⁶/K. Zero-point motion alone swells the static cell by 0.57% in volume. The heat capacity at constant pressure adds T·V·α·C·α, which is 0.0423 k per atom at 300 K.

| T (K) | γ = αBV/Cv | α along a (10⁻⁶/K) | along b | along c | α volume | Volume over the static one (%) | Cp (J/(K mol of atoms)) |
| --- | --- | --- | --- | --- | --- | --- | --- |
| 30 | 1.106 | 18.97 | 19.73 | 1.15 | 40.11 | 0.626 | 8.302 |
| 40 | 1.004 | 22.24 | 22.29 | 2.36 | 47.19 | 0.670 | 10.767 |
| 50 | 0.932 | 23.86 | 24.10 | 3.76 | 52.12 | 0.720 | 12.809 |
| 75 | 0.831 | 25.36 | 26.94 | 6.81 | 59.78 | 0.861 | 16.512 |
| 100 | 0.783 | 25.79 | 28.46 | 8.78 | 63.87 | 1.016 | 18.742 |
| 125 | 0.757 | 25.90 | 29.33 | 9.98 | 66.18 | 1.179 | 20.119 |
| 150 | 0.740 | 25.90 | 29.88 | 10.73 | 67.56 | 1.346 | 21.025 |
| 200 | 0.721 | 25.94 | 30.49 | 11.51 | 69.08 | 1.688 | 22.134 |
| 250 | 0.710 | 26.17 | 30.81 | 11.81 | 69.95 | 2.036 | 22.802 |
| 300 | 0.704 | 26.53 | 30.99 | 11.91 | 70.55 | 2.387 | 23.265 |
| 350 | 0.700 | 26.93 | 31.11 | 11.91 | 71.02 | 2.741 | 23.619 |
| 400 | 0.697 | 27.32 | 31.19 | 11.88 | 71.40 | 3.097 | 23.907 |
| 450 | 0.694 | 27.68 | 31.24 | 11.83 | 71.71 | 3.455 | 24.152 |
| 500 | 0.692 | 27.99 | 31.27 | 11.79 | 71.97 | 3.814 | 24.368 |
| 600 | 0.689 | 28.50 | 31.32 | 11.73 | 72.38 | 4.536 | 24.734 |
| 700 | 0.687 | 28.87 | 31.34 | 11.68 | 72.66 | 5.261 | 25.040 |

Under 30 K the mesh is too coarse for the few modes that count. By 800 K the strain from warming has passed 1.7% in the mean or 3% in one direction, and a theory of first order gives no value.

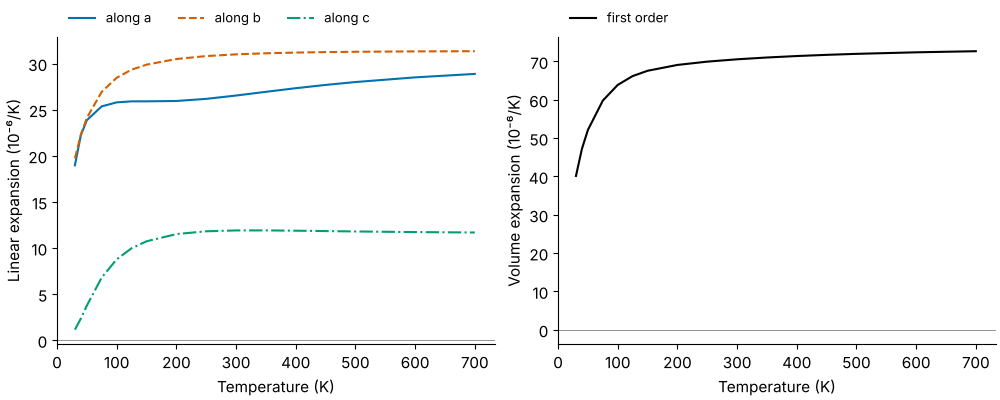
The coefficients of thermal expansion of S12, along the conventional cell's axes to first order (left) and of its volume (right). The first-order curves end before the strain from warming passes 1.7% in the mean or 3% in one direction.

#### The quasi-harmonic approximation over volume

At each of these volumes the cell's shape and the atoms were relaxed in the static potential, and the phonons were calculated again. Energies are in meV per atom, the static one being measured from the static minimum.

| Change (%) | Volume (Å³/atom) | Static energy | Static pressure (GPa) | Lowest mode (THz) | Mean (THz) | Phonons' free energy at 0 K | 300 K | 600 K | 900 K | In the fit |
| --- | --- | --- | --- | --- | --- | --- | --- | --- | --- | --- |
| −3.5 | 32.270 | 1.61 | 0.464 | 0.07 | 5.466 | 33.91 | −47.91 | −213.89 | −418.70 | no |
| −2.0 | 32.771 | 0.50 | 0.249 | 0.06 | 5.428 | 33.67 | −48.81 | −215.59 | −421.21 | no |
| −1.0 | 33.106 | 0.12 | 0.119 | 0.05 | 5.404 | 33.52 | −49.37 | −216.64 | −422.76 | no |
| 0.0 | 33.440 | 0.00 | 0.000 | 0.04 | 5.382 | 33.39 | −49.95 | −217.73 | −424.38 | no |
| 1.0 | 33.774 | 0.11 | −0.108 | 0.02i | 5.361 | 33.26 | −50.50 | −218.77 | −425.92 | no |
| 2.0 | 34.109 | 0.44 | −0.206 | 0.07i | 5.342 | 33.14 | −51.01 | −219.74 | −427.35 | no |
| 3.5 | 34.610 | 1.30 | −0.336 | 0.09i | 5.315 | 32.97 | −51.72 | −221.09 | −429.34 | no |
| 5.0 | 35.112 | 2.53 | −0.444 | 0.11i | 5.291 | 32.82 | −52.43 | −222.45 | −431.34 | no |
| 7.0 | 35.781 | 4.62 | −0.556 | 0.13i | 5.265 | 32.66 | −53.24 | −223.98 | −433.61 | no |
| 9.5 | 36.617 | 7.80 | −0.650 | 0.15i | 5.240 | 32.51 | −54.16 | −225.76 | −436.25 | no |

Modes that are imaginary or under 0.1 THz are left out of the sums, and take their entropy with them. So the fit uses the longest run of volumes round the static one in which a real lowest mode keeps a third of its frequency, the share that is left out changes by under 0.05%, the cell relaxed, and the results lie on smooth curves.

Fewer than five volumes remain, or the least free energy lies outside them even at 0 K, so this route gives no value.

#### Error bars

The first-order calculation was repeated with a supercell of 120 atoms, a mesh of 12×8×2 and strains of ±1.0%. Its lowest mode is 0.13 THz. At 300 K the two runs give the following.

| Run | α along a (10⁻⁶/K) | along b | along c | α volume | γ = αBV/Cv | Static B (GPa) | Cp (J/(K mol of atoms)) | Entropy (J/(K mol of atoms)) |
| --- | --- | --- | --- | --- | --- | --- | --- | --- |
| Main | 26.53 | 30.99 | 11.91 | 70.55 | 0.70 | 11.35 | 23.26 | 44.95 |
| Repeated | 26.75 | 31.78 | 11.15 | 70.71 | 0.71 | 11.35 | 23.27 | 45.03 |

| Value | Source | Arithmetic | Change |
| --- | --- | --- | --- |
| Volume expansion, first order (10⁻⁶/K) | supercell, mesh and strain | 70.71 − 70.55 | 0.16 |
| Grüneisen parameter, αBV/Cv | supercell, mesh and strain | 0.71 − 0.70 | 0.01 |
| Cp (J/(K mol of atoms)) | supercell, mesh and strain | 23.27 − 23.26 | 0.01 |
| Cp (J/(K mol of atoms)) | the expansion's bar | 2 × 0.16/70.55 × 0.35, which is Cp − Cv | 0.00 |
| Vibrational entropy (J/(K mol of atoms)) | supercell, mesh and strain | 45.03 − 44.95 | 0.08 |
| Static bulk modulus (GPa) | supercell, mesh and strain | 11.35 − 11.35 | 0.00 |

A value's bar is the root of the sum of the squares of its changes, and at least one in the last place that is printed.

### The polymorph's values

| At 300 K | Value | Error bar | The bar covers |
| --- | --- | --- | --- |
| Volume expansion, first order (10⁻⁶/K) | 70.6 | ±0.2 | supercell, mesh and strain |
| Grüneisen parameter, αBV/Cv | 0.70 | ±0.01 | supercell, mesh and strain |
| Cp (J/(K mol of atoms)) | 23.26 | ±0.01 | supercell, mesh and strain; the expansion's bar |
| Vibrational entropy (J/(K mol of atoms)) | 44.95 | ±0.08 | supercell, mesh and strain |
| Static bulk modulus (GPa) | 11.4 | ±0.1 | supercell, mesh and strain |
| Cp (J/(g K)) | 0.243 | ±0.001 | supercell, mesh and strain; the expansion's bar |
| Debye temperature of the hot limit, from the mean square frequency (K) | 661 | not calculated | nothing |

The linear expansion of S12 at 300 K, to first order and in 10⁻⁶/K, is:

| Run | Along a | Along b | Along c | Least principal value | Middle | Greatest |
| --- | --- | --- | --- | --- | --- | --- |
| Main | 26.5 | 31.0 | 11.9 | 9.7 | 25.7 | 35.2 |
| Repeated with other settings | 26.7 | 31.8 | 11.2 | 8.2 | 25.9 | 36.6 |

As a test, six supercells were drawn from the harmonic phonons' own distribution of displacements, with zero-point motion. This is the rms force that the harmonic constants miss in them, as a share of the whole, at the first of 100, 300 and 600 K where it passes 40%. A large share need not shift an element's mean frequency much.

| T (K) | All atoms of S12 | H | Zn | I |
| --- | --- | --- | --- | --- |
| 600 | 42% | 47% | 46% | 38% |

No bar covers anharmonicity beyond the quasi-harmonic level or the functional's error. For S12 the route over volume gave too little to compare with, so the expansion's bar lacks the two theories' difference, which may be its largest part. With the force constants interpolated between the supercell's own wave vectors, S12 has imaginary modes down to 0.08i THz, which are left out of any sum that meets them. At q = (0, 1/8, 0) in the conventional cell's reciprocal axes, interpolation gives 0.08i THz, and a supercell that holds that wave vector gives 0.14 THz. So that mode is an artefact of the interpolation. In S12 42% of the rms force at 600 K isn't harmonic, so its values at that temperature and above are rough. No separate long-range electric term is added to the phonons, so the splitting of longitudinal from transverse optical modes is missing at Γ and rough near it. Values above room temperature assume that the phase survives.

Further known sources of error: the form of the fit or interpolation.

## Thermal conductivity of the lattice of polymorph S12

The phonons here are calculated in the learned interatomic potential that was used for the structure search.

Phonons carry heat in two ways. Each mode travels as a particle until it is scattered, which gives κ = Σ c·v·v·τ/V from its heat capacity c, group velocity v and lifetime τ. Where branches lie closer together than their widths, heat also passes between them like a wave. That second part, the coherence, comes from the terms of the Green–Kubo formula that join two different branches at one wave vector, each weighted by a Lorentzian of their difference in frequency with the sum of their widths. It is negligible in simple crystals, but its share grows with temperature, and it can dominate in large or soft cells. Both need the modes' widths, and so the cubic part of the energy.

### Polymorph S12

The structure (24 atoms in the primitive cell) is at rest in the potential, and its harmonic constants come from a supercell of 240 atoms.

#### How anharmonic it is

Six supercells were drawn at each temperature from the harmonic phonons' own distribution of displacements, with zero-point motion and without modes under 0.3 THz. The measure is the rms of the force that the harmonic constants miss, over the rms of the whole force. Perturbation theory is taken here to be rough where that passes 0.4.

| T (K) | All atoms | H | Zn | I |
| --- | --- | --- | --- | --- |
| 100 | 0.327 | 0.362 | 0.367 | 0.178 |
| 300 | 0.352 | 0.382 | 0.396 | 0.278 |
| 600 | 0.424 | 0.473 | 0.462 | 0.375 |

#### Third-order force constants

Each atom of the primitive cell was moved by ±0.03 Å along each axis, together with each atom within 6.75 Å of it, in a supercell of 144 atoms. That took 31,752 supercells. From the force F on a third atom, Φ = −[F(+,+) − F(+,−) − F(−,+) + F(−,−)]/(4h²), where h is the step. The constants were kept for the 16,242 ordered sets of three atoms, the first in the primitive cell, that all lie within that range of one another. They should not depend on the order of the three, and averaging over the orders changed them by 0.49%. They should also sum to zero over any one atom, since moving the whole crystal costs nothing. The cut-off breaks that rule slightly, and restoring it changed them by 0.54%.

#### Widths

A mode decays into two others, or merges with one, at a rate given by the golden rule, and its width is that rate over 2π. The sum runs over a mesh of 288 wave vectors, of which 146 are distinct, with tetrahedra for the conservation of energy. Natural isotopes add a width that doesn't depend on temperature. Widths here are full widths in THz, and a lifetime is τ = 1/(2π × width). These are the optical modes at Γ. The rule fails for a mode that is wider than its frequency, and overstates the isotopes' width in a flat branch. No separate long-range electric term is added to the phonons, so the splitting of longitudinal from transverse optical modes is missing at Γ and rough near it.

| Mode | THz | Width at 100 K | 300 K | 600 K | From isotopes | Lifetime at 300 K (ps) |
| --- | --- | --- | --- | --- | --- | --- |
| 4 | 0.42 | 0.0033 | 0.0103 | 0.0206 | 0.0000 | 15.5 |
| 5 | 0.55 | 0.0028 | 0.0087 | 0.0176 | 0.0000 | 18.2 |
| 6 | 0.75 | 0.0058 | 0.0182 | 0.0366 | 0.0000 | 8.72 |
| 7 | 0.79 | 0.0030 | 0.0096 | 0.0194 | 0.0000 | 16.5 |
| 8 | 0.97 | 0.0035 | 0.0112 | 0.0225 | 0.0000 | 14.2 |
| 9 | 1.03 | 0.0048 | 0.0151 | 0.0304 | 0.0000 | 10.5 |
| 10 | 1.07 | 0.0045 | 0.0141 | 0.0284 | 0.0000 | 11.2 |
| 11 | 1.19 | 0.0032 | 0.0100 | 0.0200 | 0.0000 | 15.9 |
| 12 | 1.33 | 0.0058 | 0.0185 | 0.0372 | 0.0001 | 8.58 |
| 13 | 1.40 | 0.0059 | 0.0185 | 0.0371 | 0.0001 | 8.58 |
| 14 | 1.45 | 0.0082 | 0.0261 | 0.0524 | 0.0000 | 6.10 |
| 15 | 1.52 | 0.0058 | 0.0188 | 0.0379 | 0.0002 | 8.41 |
| 16 | 1.53 | 0.0073 | 0.0234 | 0.0472 | 0.0002 | 6.75 |
| 17 | 1.57 | 0.0067 | 0.0224 | 0.0454 | 0.0002 | 7.04 |
| 18 | 1.59 | 0.0056 | 0.0184 | 0.0371 | 0.0002 | 8.55 |
| 19 | 1.62 | 0.0087 | 0.0275 | 0.0554 | 0.0001 | 5.76 |
| 20 | 1.67 | 0.0088 | 0.0275 | 0.0553 | 0.0002 | 5.75 |
| 21 | 1.70 | 0.0085 | 0.0271 | 0.0546 | 0.0001 | 5.85 |
| 22 | 1.74 | 0.0079 | 0.0258 | 0.0521 | 0.0002 | 6.11 |
| 23 | 1.75 | 0.0108 | 0.0340 | 0.0684 | 0.0001 | 4.66 |
| 24 | 1.77 | 0.0116 | 0.0362 | 0.0728 | 0.0000 | 4.39 |
| 25 | 1.81 | 0.0126 | 0.0452 | 0.0921 | 0.0001 | 3.52 |
| 26 | 1.84 | 0.0123 | 0.0380 | 0.0761 | 0.0001 | 4.18 |
| 27 | 1.91 | 0.0111 | 0.0345 | 0.0693 | 0.0001 | 4.60 |
| 28 | 1.96 | 0.0122 | 0.0376 | 0.0754 | 0.0001 | 4.22 |
| 29 | 1.98 | 0.0073 | 0.0234 | 0.0471 | 0.0001 | 6.77 |
| 30 | 2.02 | 0.0164 | 0.0498 | 0.0997 | 0.0001 | 3.19 |
| 31 | 2.07 | 0.0102 | 0.0318 | 0.0638 | 0.0004 | 4.95 |
| 32 | 2.14 | 0.0117 | 0.0359 | 0.0719 | 0.0008 | 4.34 |
| 33 | 2.19 | 0.0099 | 0.0301 | 0.0603 | 0.0009 | 5.12 |
| 34 | 2.24 | 0.0101 | 0.0307 | 0.0615 | 0.0003 | 5.13 |
| 35 | 2.37 | 0.0118 | 0.0358 | 0.0717 | 0.0013 | 4.29 |
| 36 | 2.40 | 0.0136 | 0.0410 | 0.0820 | 0.0006 | 3.83 |
| 37 | 2.93 | 0.0142 | 0.0430 | 0.0860 | 0.0028 | 3.48 |
| 38 | 2.94 | 0.0142 | 0.0429 | 0.0858 | 0.0000 | 3.71 |
| 39 | 3.55 | 0.0204 | 0.0618 | 0.1238 | 0.0000 | 2.57 |
| 40 | 3.70 | 0.0185 | 0.0562 | 0.1126 | 0.0005 | 2.81 |
| 41 | 3.76 | 0.0246 | 0.0741 | 0.1482 | 0.0001 | 2.15 |
| 42 | 3.92 | 0.0188 | 0.0571 | 0.1145 | 0.0003 | 2.77 |
| 43 | 4.07 | 0.0344 | 0.1122 | 0.2264 | 0.0040 | 1.37 |
| 44 | 4.13 | 0.0266 | 0.0866 | 0.1747 | 0.0046 | 1.75 |
| 45 | 4.17 | 0.0370 | 0.1210 | 0.2442 | 0.0447 | 0.960 |
| 46 | 4.22 | 0.0377 | 0.1253 | 0.2533 | 0.0017 | 1.25 |
| 47 | 4.54 | 0.0438 | 0.1421 | 0.2866 | 0.0000 | 1.12 |
| 48 | 4.75 | 0.0182 | 0.0582 | 0.1171 | 0.0008 | 2.70 |
| 49 | 4.86 | 0.0253 | 0.0772 | 0.1547 | 0.0263 | 1.54 |
| 50 | 4.87 | 0.0166 | 0.0506 | 0.1013 | 0.0134 | 2.49 |
| 51 | 4.96 | 0.0362 | 0.1082 | 0.2163 | 0.0036 | 1.42 |
| 52 | 4.98 | 0.0292 | 0.0874 | 0.1748 | 0.0154 | 1.55 |
| 53 | 5.05 | 0.0176 | 0.0522 | 0.1043 | 0.0108 | 2.53 |
| 54 | 5.21 | 0.0188 | 0.0548 | 0.1094 | 0.0097 | 2.47 |
| 55 | 5.30 | 0.0214 | 0.0612 | 0.1219 | 0.0028 | 2.49 |
| 56 | 5.45 | 0.0194 | 0.0549 | 0.1091 | 0.0168 | 2.22 |
| 57 | 5.50 | 0.0183 | 0.0515 | 0.1022 | 0.0014 | 3.01 |
| 58 | 5.65 | 0.0447 | 0.1249 | 0.2481 | 0.0296 | 1.03 |
| 59 | 5.68 | 0.0339 | 0.0940 | 0.1865 | 0.0288 | 1.30 |
| 60 | 5.70 | 0.0317 | 0.0881 | 0.1747 | 0.0213 | 1.46 |
| 61 | 5.73 | 0.0341 | 0.0945 | 0.1874 | 0.0163 | 1.44 |
| 62 | 5.85 | 0.0833 | 0.2263 | 0.4479 | 0.0363 | 0.606 |
| 63 | 5.95 | 0.0427 | 0.1168 | 0.2315 | 0.0173 | 1.19 |
| 64 | 6.01 | 0.0524 | 0.1426 | 0.2823 | 0.0204 | 0.976 |
| 65 | 6.13 | 0.0350 | 0.0953 | 0.1886 | 0.0381 | 1.19 |
| 66 | 6.22 | 0.0477 | 0.1288 | 0.2547 | 0.0134 | 1.12 |
| 67 | 13.98 | 0.0024 | 0.0077 | 0.0156 | 0.1373 | 1.10 |
| 68 | 14.43 | 0.0022 | 0.0062 | 0.0124 | 0.1326 | 1.15 |
| 69 | 27.02 | 0.0001 | 0.0003 | 0.0005 | 0.6376 | 0.250 |
| 70 | 27.35 | 0.0001 | 0.0004 | 0.0008 | 0.6426 | 0.248 |
| 71 | 52.05 | 0.1240 | 0.4193 | 0.8628 | 2.6982 | 0.0511 |
| 72 | 52.83 | 0.1815 | 0.4837 | 0.9393 | 1.9289 | 0.0660 |

Over the whole mesh at 300 K, with the branches numbered by frequency and the means weighted by heat capacity:

| Branch | Mean THz | Heat capacity (kJ/(m³ K)) | Mean speed (km/s) | Mean width (THz) | Particle conductivity (mW/(m K)) |
| --- | --- | --- | --- | --- | --- |
| 1 | 0.52 | 17.0 | 0.759 | 0.0133 | 82.0 |
| 2 | 0.60 | 17.1 | 0.689 | 0.0145 | 67.8 |
| 3 | 0.69 | 17.1 | 0.654 | 0.0157 | 48.8 |
| 4 | 0.75 | 17.2 | 0.659 | 0.0167 | 44.7 |
| 5 | 0.83 | 17.2 | 0.615 | 0.0172 | 38.3 |
| 6 | 0.90 | 17.2 | 0.598 | 0.0177 | 28.1 |
| 7 | 0.96 | 17.2 | 0.602 | 0.0181 | 32.8 |
| 8 | 1.04 | 17.2 | 0.499 | 0.0179 | 19.5 |
| 9 | 1.09 | 17.2 | 0.504 | 0.0182 | 18.5 |
| 10 | 1.17 | 17.2 | 0.432 | 0.0181 | 15.5 |
| 11 | 1.23 | 17.1 | 0.335 | 0.0180 | 7.1 |
| 12 | 1.28 | 17.1 | 0.340 | 0.0182 | 7.2 |
| 13 | 1.32 | 17.1 | 0.267 | 0.0194 | 4.1 |
| 14 | 1.36 | 17.1 | 0.255 | 0.0196 | 3.7 |
| 15 | 1.40 | 17.1 | 0.265 | 0.0187 | 4.2 |
| 16 | 1.44 | 17.1 | 0.240 | 0.0194 | 3.2 |
| 17 | 1.47 | 17.1 | 0.232 | 0.0203 | 3.2 |
| 18 | 1.50 | 17.1 | 0.245 | 0.0211 | 3.1 |
| 19 | 1.54 | 17.1 | 0.242 | 0.0222 | 3.0 |
| 20 | 1.57 | 17.1 | 0.230 | 0.0228 | 2.6 |
| 21 | 1.60 | 17.1 | 0.237 | 0.0238 | 2.6 |
| 22 | 1.64 | 17.1 | 0.240 | 0.0246 | 2.5 |
| 23 | 1.67 | 17.1 | 0.200 | 0.0253 | 1.8 |
| 24 | 1.70 | 17.1 | 0.219 | 0.0262 | 2.2 |
| 25 | 1.73 | 17.1 | 0.264 | 0.0281 | 3.0 |
| 26 | 1.78 | 17.1 | 0.264 | 0.0283 | 2.8 |
| 27 | 1.85 | 17.1 | 0.298 | 0.0309 | 3.2 |
| 28 | 1.91 | 17.1 | 0.430 | 0.0315 | 6.6 |
| 29 | 2.00 | 17.1 | 0.356 | 0.0332 | 4.3 |
| 30 | 2.07 | 17.0 | 0.263 | 0.0356 | 2.1 |
| 31 | 2.12 | 17.0 | 0.194 | 0.0408 | 1.1 |
| 32 | 2.18 | 17.0 | 0.162 | 0.0412 | 0.8 |
| 33 | 2.24 | 17.0 | 0.177 | 0.0388 | 1.0 |
| 34 | 2.30 | 17.0 | 0.154 | 0.0389 | 0.7 |
| 35 | 2.37 | 17.0 | 0.132 | 0.0377 | 0.5 |
| 36 | 2.46 | 17.0 | 0.124 | 0.0438 | 0.4 |
| 37 | 2.90 | 16.9 | 0.054 | 0.0484 | 0.1 |
| 38 | 2.92 | 16.9 | 0.054 | 0.0521 | 0.1 |
| 39 | 3.54 | 16.8 | 0.054 | 0.0657 | 0.0 |
| 40 | 3.69 | 16.7 | 0.092 | 0.0730 | 0.1 |
| 41 | 3.75 | 16.7 | 0.087 | 0.0713 | 0.1 |
| 42 | 3.92 | 16.7 | 0.043 | 0.0655 | 0.0 |
| 43 | 4.13 | 16.6 | 0.118 | 0.1395 | 0.2 |
| 44 | 4.16 | 16.6 | 0.092 | 0.1361 | 0.1 |
| 45 | 4.20 | 16.6 | 0.124 | 0.1105 | 0.2 |
| 46 | 4.25 | 16.6 | 0.092 | 0.1223 | 0.1 |
| 47 | 4.61 | 16.4 | 0.146 | 0.1638 | 0.2 |
| 48 | 4.79 | 16.4 | 0.161 | 0.1047 | 0.5 |
| 49 | 4.85 | 16.4 | 0.103 | 0.0909 | 0.1 |
| 50 | 4.92 | 16.3 | 0.223 | 0.0803 | 1.0 |
| 51 | 4.97 | 16.3 | 0.094 | 0.0979 | 0.1 |
| 52 | 5.05 | 16.3 | 0.164 | 0.0935 | 0.3 |
| 53 | 5.11 | 16.3 | 0.197 | 0.0790 | 0.6 |
| 54 | 5.20 | 16.2 | 0.182 | 0.0857 | 0.5 |
| 55 | 5.25 | 16.2 | 0.215 | 0.0817 | 0.8 |
| 56 | 5.35 | 16.2 | 0.256 | 0.0762 | 1.4 |
| 57 | 5.43 | 16.2 | 0.283 | 0.0733 | 1.3 |
| 58 | 5.54 | 16.1 | 0.217 | 0.0903 | 0.6 |
| 59 | 5.61 | 16.1 | 0.243 | 0.1142 | 0.5 |
| 60 | 5.69 | 16.1 | 0.238 | 0.1324 | 0.5 |
| 61 | 5.76 | 16.0 | 0.202 | 0.1427 | 0.3 |
| 62 | 5.85 | 16.0 | 0.275 | 0.1621 | 0.5 |
| 63 | 5.92 | 16.0 | 0.285 | 0.1544 | 0.6 |
| 64 | 6.00 | 15.9 | 0.326 | 0.1488 | 0.7 |
| 65 | 6.06 | 15.9 | 0.328 | 0.1636 | 0.8 |
| 66 | 6.20 | 15.9 | 0.419 | 0.1569 | 1.6 |
| 67 | 14.06 | 11.5 | 0.246 | 0.2192 | 0.5 |
| 68 | 14.48 | 11.2 | 0.252 | 0.1969 | 0.4 |
| 69 | 26.96 | 4.4 | 0.267 | 0.4952 | 0.0 |
| 70 | 27.29 | 4.3 | 0.263 | 0.5272 | 0.0 |
| 71 | 52.04 | 0.3 | 0.289 | 2.2407 | 0.0 |
| 72 | 52.76 | 0.3 | 0.338 | 2.0118 | 0.0 |

The heat capacity comes to 1.14 MJ/(m³ K), and the last column to 0.488 W/(m K). The mean mode moves at 0.27 km/s and has a width of 0.068 THz, against a mean spacing between branches of 52.88/72 = 0.73 THz. Weighted by the particle conductivity, the median speed is 1.01 km/s, the median lifetime 12 ps and the median mean free path 13 nm.

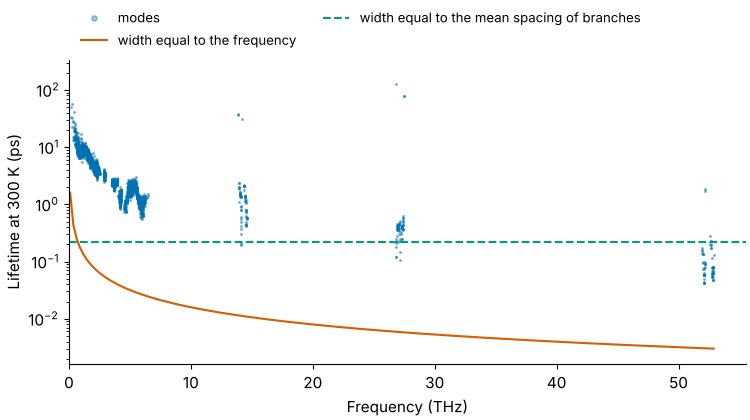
The lifetimes at 300 K of 2,500 modes of S12, picked at random from the mesh's distinct wave vectors. Modes below the dashed line overlap their neighbours, as do some above it where branches crowd. Below the solid line a mode would hardly oscillate, and none of those drawn lies there.

#### The conductivity

Conductivities are in W/(m K). x, y and z are the Cartesian axes in which the conventional cell's unit vectors are a = (1.000, 0.000, 0.000), b = (−0.347, 0.938, 0.000), c = (−0.015, −0.117, 0.993).

| T (K) | xx | yy | zz | yz | xz | xy | Mean as particles | Mean between branches | Mean in total | Width ÷ frequency, capped at 100%, mean by heat capacity |
| --- | --- | --- | --- | --- | --- | --- | --- | --- | --- | --- |
| 50 | 3.756 | 1.548 | 4.110 | −0.332 | −0.183 | −0.039 | 3.115 | 0.023 | 3.138 | 0.3% |
| 100 | 1.831 | 0.749 | 2.034 | −0.166 | −0.093 | −0.015 | 1.482 | 0.056 | 1.538 | 0.6% |
| 150 | 1.250 | 0.510 | 1.411 | −0.116 | −0.066 | −0.009 | 0.978 | 0.079 | 1.057 | 0.8% |
| 200 | 0.972 | 0.395 | 1.115 | −0.092 | −0.052 | −0.006 | 0.732 | 0.095 | 0.827 | 1.1% |
| 300 | 0.703 | 0.283 | 0.831 | −0.069 | −0.038 | −0.003 | 0.488 | 0.117 | 0.605 | 1.7% |
| 400 | 0.572 | 0.229 | 0.693 | −0.058 | −0.031 | −0.001 | 0.367 | 0.131 | 0.498 | 2.2% |
| 500 | 0.495 | 0.198 | 0.612 | −0.051 | −0.027 | −0.001 | 0.294 | 0.141 | 0.435 | 2.8% |
| 600 | 0.444 | 0.178 | 0.558 | −0.046 | −0.024 | 0.000 | 0.245 | 0.148 | 0.393 | 3.3% |
| 750 | 0.393 | 0.159 | 0.504 | −0.042 | −0.021 | 0.000 | 0.197 | 0.156 | 0.352 | 4.1% |
| 900 | 0.360 | 0.148 | 0.467 | −0.038 | −0.018 | 0.000 | 0.164 | 0.161 | 0.325 | 4.9% |

At 300 K the principal values are 0.274, 0.693 and 0.849, and the terms between branches give 19% of the mean. From 300 to 600 K the mean goes as T to the power −0.62, where particles with a classical heat capacity would give −1. The value at 50 K hangs on few modes, and is the least sure.

With the heat capacity C, the mean conductivity gives the diffusivity κ/C, which sets how fast a change of temperature spreads, and the effusivity √(κC), which sets how much heat a surface takes up.

| T (K) | κ (W/(m K)) | C (MJ/(m³ K)) | Diffusivity (mm²/s) | Effusivity (W √s/(m² K)) |
| --- | --- | --- | --- | --- |
| 100 | 1.54 | 0.926 | 1.66 | 1190 |
| 300 | 0.605 | 1.14 | 0.532 | 830 |
| 600 | 0.393 | 1.19 | 0.330 | 680 |

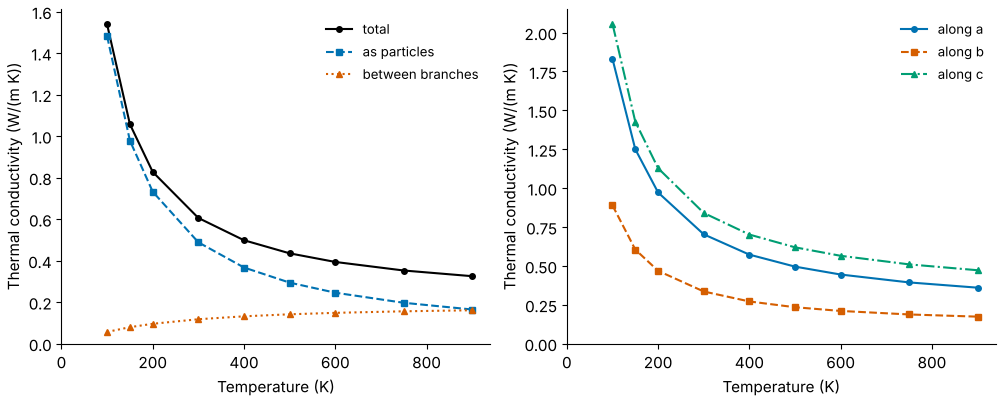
The lattice's thermal conductivity of S12, from the first run (on a mesh, with Lorentzian lines), as the mean over directions with its two parts (left), and in total along the conventional cell's axes (right).

#### Which phonons carry it

| Frequency (THz) | Particle conductivity at 300 K (mW/(m K)) |
| --- | --- |
| 0.00 to 2.64 | 473.2 |
| 2.64 to 5.29 | 5.0 |
| 5.29 to 7.93 | 8.8 |
| 7.93 to 10.58 | 0.0 |
| 10.58 to 13.22 | 0.0 |
| 13.22 to 15.87 | 0.9 |
| 15.87 to 18.51 | 0.0 |
| 18.51 to 21.15 | 0.0 |
| 21.15 to 23.80 | 0.0 |
| 23.80 to 26.44 | 0.0 |
| 26.44 to 29.09 | 0.1 |
| 29.09 to 31.73 | 0.0 |
| 31.73 to 34.38 | 0.0 |
| 34.38 to 37.02 | 0.0 |
| 37.02 to 39.66 | 0.0 |
| 39.66 to 42.31 | 0.0 |
| 42.31 to 44.95 | 0.0 |
| 44.95 to 47.60 | 0.0 |
| 47.60 to 50.24 | 0.0 |
| 50.24 to 52.89 | 0.0 |

| Mean free path up to (nm) | Share of the particle conductivity |
| --- | --- |
| 0.24 | 0.3% |
| 0.48 | 1.2% |
| 0.96 | 3.1% |
| 1.9 | 7.7% |
| 3.9 | 19.2% |
| 7.7 | 34.7% |
| 15 | 56.7% |
| 31 | 79.1% |
| 62 | 91.5% |

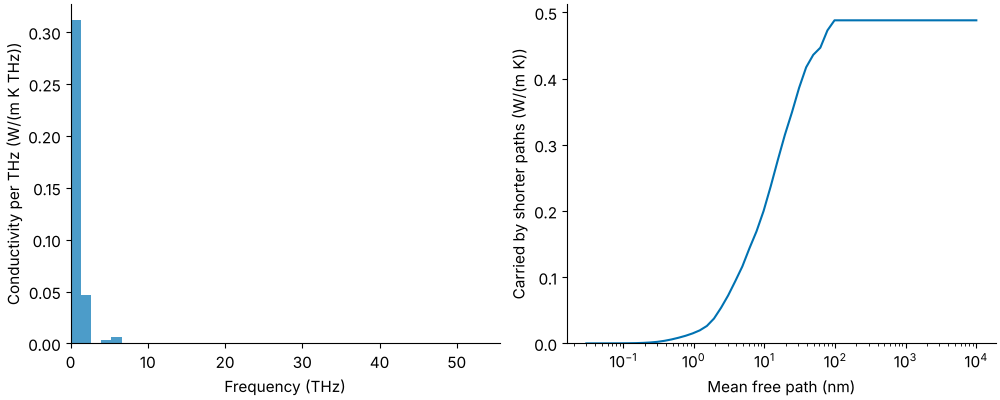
Which phonons of S12 carry the particle part of the conductivity at 300 K, by frequency (left) and accumulated over mean free path (right). Half of it comes from under 0.7 THz, and half from paths shorter than 13 nm.

Walls a distance L apart add a rate of about v/L to each mode. This is the mean conductivity with them, taking the terms between branches as unchanged, beside that of an isotopically pure crystal.

| T (K) | Large crystal | L = 10 nm | L = 30 nm | L = 100 nm | L = 1,000 nm | No isotopes |
| --- | --- | --- | --- | --- | --- | --- |
| 100 | 1.54 | 0.435 | 0.723 | 1.07 | 1.45 | 1.57 |
| 300 | 0.605 | 0.346 | 0.448 | 0.533 | 0.596 | unbounded in this theory |
| 600 | 0.393 | 0.297 | 0.342 | 0.373 | 0.391 | unbounded in this theory |

#### Convergence

At 300 K, as means over directions in W/(m K):

| Run | Wave vectors | Range of the constants (Å) | As particles | Between branches | Total |
| --- | --- | --- | --- | --- | --- |
| Main | 288 | 6.75 | 0.488 | 0.117 | 0.605 |
| Coarser mesh | 108 | 6.75 | 0.413 | 0.122 | 0.534 |
| Coarser mesh and shorter range | 108 | 5.53 | 0.371 | 0.126 | 0.497 |

The runs' differences give an error bar on the mean at 300 K. Where the finer mesh gives more, what a mesh misses is taken to go as its spacing.

| Source | Arithmetic | Change (W/(m K)) |
| --- | --- | --- |
| Mesh, carried on to an endless one | (0.605 − 0.534)/(∛(288/108) − 1) | 0.184 |
| Range of the constants | 0.497 − 0.534 | −0.037 |

The root of the sum of their squares is 0.188 W/(m K).

A finite mesh misses the longest sound waves, and relaxation times treat collisions that keep the crystal momentum as if they resisted the flow. Both tend to make the value too low, and leaving out four-phonon scattering and defects makes it too high.

### The polymorph's values

At 300 K the mean is 0.61 ± 0.19 W/(m K). That bar is the mean's alone, and covers the mesh and the range of the third-order constants, but those constants weren't tested against DFT for S12. It doesn't cover the harmonic supercell's size, four-phonon scattering, the shift of frequencies with temperature or defects, which may matter more.

At 300 K S12 conducts 0.703, 0.335 and 0.840 W/(m K) along its conventional axes a, b and c. Half of its particle part comes from mean free paths under 13 nm, and grains of 30 nm would bring the mean down to 0.448 W/(m K).

In S12 a coarser mesh changes the value at 300 K by −12%, so it isn't converged to better than that. With the force constants interpolated between the supercell's own wave vectors, S12 has imaginary modes down to 0.08i THz, which are left out of any sum that meets them. At q = (0, 1/8, 0) in the conventional cell's reciprocal axes, interpolation gives 0.08i THz, and a supercell that holds that wave vector gives 0.14 THz. So that mode is an artefact of the interpolation. In S12 42% of the rms force at 600 K isn't harmonic, so its values at that temperature and above are rough. No separate long-range electric term is added to the phonons, so the splitting of longitudinal from transverse optical modes is missing at Γ and rough near it. The values are for a perfect crystal, and assume that the phase survives at each temperature.



Further known sources of error: the mesh of k-points or wave vectors.

## Powder patterns and thermal motion of polymorph S12

DFT here is VASP in r²SCAN+rVV10.

The phonons here are calculated in the learned interatomic potential that was used for the structure search.

A powder pattern is how a laboratory would recognise the phase. The lines' places follow from the cell by Bragg's law, λ = 2d sin θ, and their strengths from the structure factor F = Σ f·exp(−2π² g·U·g)·exp(2πi g·r), summed over the atoms. Here g is the reciprocal vector of length 1/d, r an atom's place, U its tensor of mean square displacements, and f its scattering strength. For X-rays f starts at the atomic number and falls with sin θ/λ, and for neutrons it's a fixed length, which doesn't grow with the atomic number. Both come from standard tables for neutral, natural atoms. The wavelength is set to λ = 1.5406 Å (copper Kα₁) throughout.

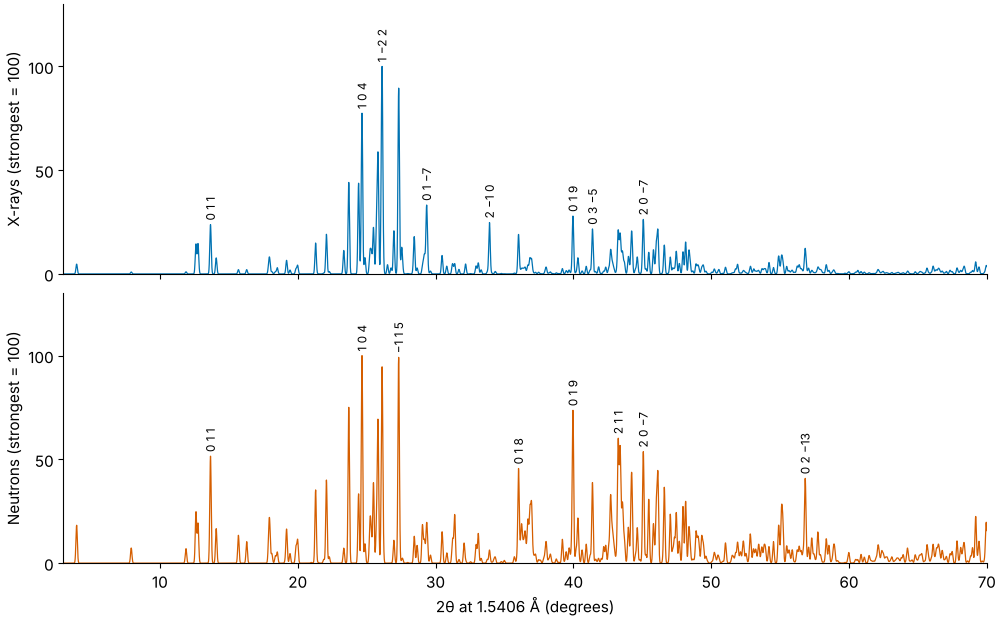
The calculated powder pattern of S12, for X-rays (top) and neutrons (bottom). Lines are given a full width of 0.12°, and some strong peaks are labelled, in the conventional cell of S12, by the reflection that adds the most at their top.

### Polymorph S12

DFT's static cell, in P1, has a = 5.224, b = 7.451 and c = 22.397 Å, with α = 95.9°, β = 90.8° and γ = 110.2°. The thermal strain comes from the learned potential's phonons in twelve strained cells. To first order it is the elastic compliance times Σ E·γ/V, where E is a mode's energy with its zero-point part, γ its Grüneisen tensor and V the volume. At 300 K that gives 1.14%, 0.94% and 0.33% along a, b and c. The cell then has a = 5.283, b = 7.521 and c = 22.471 Å, with α = 96.1°, β = 90.8° and γ = 110.1°, which is 2.4% larger in volume. The fractional coordinates are left as DFT's.

#### Thermal motion

An atom of mass m has U = Σ E·e·e*/(m·ω²), averaged over the mesh's wave vectors and summed over the branches, where E is a mode's energy with its zero-point part and e the atom's part of its eigenvector. These come from the learned potential's harmonic phonons, on a mesh of 16×12×4. A finite mesh misses a little of the longest waves' motion. At 300 K the distinct sites have the following, in Å², with B = 8π²U for the mean.

| Element and Wyckoff letter | x | y | z | Least U | Middle | Greatest | Mean U | B |
| --- | --- | --- | --- | --- | --- | --- | --- | --- |
| H a | 0.6950 | 0.1356 | 0.3119 | 0.0298 | 0.0589 | 0.0690 | 0.0526 | 4.15 |
| H a | 0.5707 | 0.8661 | 0.9403 | 0.0296 | 0.0552 | 0.0642 | 0.0497 | 3.92 |
| Zn a | 0.7443 | 0.7924 | 0.9890 | 0.0245 | 0.0281 | 0.0340 | 0.0289 | 2.28 |
| Zn a | 0.5224 | 0.2097 | 0.2636 | 0.0225 | 0.0304 | 0.0364 | 0.0297 | 2.35 |
| Zn a | 0.8322 | 0.8649 | 0.7586 | 0.0230 | 0.0276 | 0.0315 | 0.0274 | 2.16 |
| Zn a | 0.4311 | 0.1293 | 0.4885 | 0.0222 | 0.0298 | 0.0343 | 0.0288 | 2.27 |
| Zn a | 0.3736 | 0.9933 | 0.1202 | 0.0208 | 0.0309 | 0.0375 | 0.0297 | 2.35 |
| Zn a | 0.3098 | 0.7589 | 0.8910 | 0.0244 | 0.0272 | 0.0327 | 0.0281 | 2.22 |
| Zn a | 0.9581 | 0.2457 | 0.3601 | 0.0249 | 0.0286 | 0.0340 | 0.0291 | 2.30 |
| Zn a | 0.3828 | 0.9919 | 0.6292 | 0.0223 | 0.0290 | 0.0334 | 0.0282 | 2.23 |
| I a | 0.7263 | 0.1557 | 0.7212 | 0.0229 | 0.0240 | 0.0363 | 0.0277 | 2.19 |
| I a | 0.4815 | 0.6825 | 0.0847 | 0.0257 | 0.0268 | 0.0417 | 0.0314 | 2.48 |
| I a | 0.7792 | 0.3051 | 0.1651 | 0.0258 | 0.0269 | 0.0381 | 0.0303 | 2.39 |
| I a | 0.4347 | 0.5800 | 0.7955 | 0.0231 | 0.0255 | 0.0377 | 0.0288 | 2.27 |
| I a | 0.1664 | 0.1008 | 0.0289 | 0.0211 | 0.0268 | 0.0420 | 0.0300 | 2.36 |
| I a | 0.8977 | 0.5125 | 0.9395 | 0.0253 | 0.0278 | 0.0369 | 0.0300 | 2.37 |
| I a | 0.1058 | 0.9041 | 0.2181 | 0.0233 | 0.0273 | 0.0413 | 0.0306 | 2.42 |
| I a | 0.1672 | 0.0359 | 0.8525 | 0.0212 | 0.0254 | 0.0381 | 0.0283 | 2.23 |
| I a | 0.0893 | 0.9605 | 0.3960 | 0.0222 | 0.0264 | 0.0391 | 0.0292 | 2.31 |
| I a | 0.2665 | 0.2732 | 0.5867 | 0.0247 | 0.0259 | 0.0327 | 0.0278 | 2.19 |
| I a | 0.8334 | 0.4193 | 0.4563 | 0.0245 | 0.0263 | 0.0395 | 0.0301 | 2.38 |
| I a | 0.5474 | 0.8476 | 0.5311 | 0.0248 | 0.0259 | 0.0324 | 0.0277 | 2.19 |
| I a | 0.9846 | 0.7031 | 0.6630 | 0.0229 | 0.0246 | 0.0379 | 0.0285 | 2.25 |
| I a | 0.3653 | 0.4903 | 0.3106 | 0.0267 | 0.0304 | 0.0392 | 0.0321 | 2.53 |

| T (K) | Mean U of H | Mean U of Zn | Mean U of I |
| --- | --- | --- | --- |
| 0 | 0.0235 | 0.0029 | 0.0024 |
| 100 | 0.0304 | 0.0101 | 0.0101 |
| 200 | 0.0401 | 0.0193 | 0.0197 |
| 300 | 0.0511 | 0.0287 | 0.0295 |
| 400 | 0.0630 | 0.0382 | 0.0392 |
| 600 | 0.0881 | 0.0572 | 0.0587 |
| 900 | 0.1274 | 0.0857 | 0.0881 |

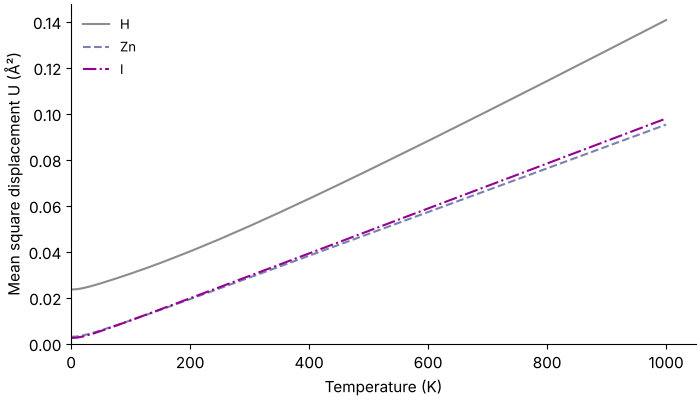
The harmonic mean square displacement along one direction in S12, averaged over directions and over each element's atoms. What remains at 0 K is zero-point motion.

#### The strongest X-ray line, worked through

For 1 0 4, d = 3.6069 Å, so 2θ = 24.66° and sin θ/λ = 0.1386 per Å. Each element's sum is over its atoms in the calculated cell of 24, and holds their phases and thermal factors.

| Element | f (electrons) | Sum, real part | Imaginary part |
| --- | --- | --- | --- |
| H | 0.75 | 0.422 | 0.493 |
| Zn | 26.54 | 0.033 | −2.885 |
| I | 46.50 | −6.047 | −6.599 |

Adding f times each sum gives |F| = 474.4 electrons. The line's strength is |F|² times the number of equivalent reflections, 2, times the Lorentz and polarisation factor (1 + cos²2θ)/(sin²θ·cos θ) = 41.0. Neutrons have the same form without the factor 1 + cos²2θ.

#### Lines

From 2θ = 3.1° to 70°, 382 distinct reflections reach 1% of the strongest for X-rays or for neutrons. These are the 150 strongest. Reflections that overlap are listed apart.

| h k l | d (Å) | 2θ (°) | Equivalents | X-ray F (electrons) | X-ray strength (strongest = 100) | Neutron F (fm) | Neutron strength (strongest = 100) |
| --- | --- | --- | --- | --- | --- | --- | --- |
| 0 0 1 | 22.3093 | 3.96 | 2 | 18.3 | 6.1 | 4.4 | 18.3 |
| 0 0 2 | 11.1547 | 7.92 | 2 | 16.4 | 1.2 | 5.5 | 7.3 |
| 0 0 3 | 7.4364 | 11.89 | 2 | 26.0 | 1.3 | 8.1 | 7.0 |
| 0 1 0 | 7.0113 | 12.62 | 2 | 102.3 | 18.5 | 16.1 | 24.6 |
| 0 1 −1 | 6.9288 | 12.77 | 2 | 104.1 | 18.7 | 14.3 | 19.0 |
| 0 1 1 | 6.4720 | 13.67 | 2 | 143.0 | 30.7 | 25.3 | 51.5 |
| 0 1 −2 | 6.2826 | 14.09 | 2 | 84.1 | 10.0 | 14.8 | 16.6 |
| 0 1 2 | 5.6412 | 15.70 | 2 | 48.7 | 2.7 | 14.8 | 13.4 |
| 0 1 −3 | 5.4345 | 16.30 | 2 | 50.6 | 2.7 | 13.5 | 10.4 |
| 1 0 0 | 4.9526 | 17.90 | 2 | 73.9 | 4.7 | 14.3 | 9.7 |
| 1 −1 0 | 4.9341 | 17.96 | 2 | 97.5 | 8.2 | 19.0 | 17.0 |
| 1 0 −2 | 4.6210 | 19.19 | 2 | 106.1 | 8.4 | 19.8 | 16.2 |
| −1 1 2 | 4.4640 | 19.87 | 2 | 66.5 | 3.1 | 13.3 | 6.9 |
| 1 0 2 | 4.4376 | 19.99 | 2 | 87.5 | 5.3 | 16.9 | 11.0 |
| 1 −1 3 | 4.1683 | 21.30 | 2 | 178.5 | 19.2 | 32.3 | 35.3 |
| 1 0 3 | 4.0221 | 22.08 | 2 | 209.8 | 24.6 | 35.6 | 40.0 |
| 1 0 −4 | 3.8078 | 23.34 | 2 | 171.1 | 14.6 | 16.0 | 7.2 |
| 1 −1 4 | 3.7507 | 23.70 | 2 | 343.3 | 56.9 | 52.3 | 75.1 |
| −1 1 4 | 3.6427 | 24.42 | 2 | 352.5 | 56.4 | 35.8 | 33.4 |
| 1 0 4 | 3.6069 | 24.66 | 2 | 474.4 | 100.0 | 62.7 | 100.0 |
| 0 1 5 | 3.5764 | 24.88 | 2 | 152.5 | 10.2 | 19.3 | 9.3 |
| 0 2 −1 | 3.5281 | 25.22 | 2 | 136.0 | 7.8 | 18.5 | 8.3 |
| 1 1 −1 | 3.5213 | 25.27 | 2 | 135.5 | 7.7 | 24.7 | 14.8 |
| 1 1 0 | 3.5104 | 25.35 | 2 | 163.8 | 11.3 | 19.9 | 9.5 |
| 1 −2 0 | 3.4907 | 25.50 | 2 | 244.7 | 24.8 | 37.8 | 34.1 |
| 0 2 −2 | 3.4644 | 25.69 | 2 | 152.0 | 9.4 | 14.7 | 5.1 |
| 0 1 −6 | 3.4598 | 25.73 | 2 | 228.2 | 21.2 | 24.5 | 14.0 |
| 1 1 −2 | 3.4469 | 25.83 | 2 | 421.8 | 71.7 | 53.5 | 66.8 |
| 1 1 1 | 3.4166 | 26.06 | 2 | 210.0 | 17.5 | 18.6 | 7.9 |
| 1 −2 2 | 3.4102 | 26.11 | 2 | 366.0 | 52.8 | 37.5 | 32.1 |
| 1 0 −5 | 3.4087 | 26.12 | 2 | 307.0 | 37.1 | 40.7 | 37.9 |
| −1 2 1 | 3.4073 | 26.13 | 2 | 241.6 | 23.0 | 26.6 | 16.1 |
| 0 2 1 | 3.4016 | 26.18 | 2 | 207.9 | 16.9 | 21.4 | 10.4 |
| 1 −1 5 | 3.3589 | 26.52 | 2 | 122.7 | 5.7 | 0.7 | 0.0 |
| 1 1 −3 | 3.3022 | 26.98 | 2 | 270.0 | 26.8 | 22.7 | 11.0 |
| −1 1 5 | 3.2620 | 27.32 | 2 | 384.2 | 52.8 | 50.4 | 53.2 |
| 1 −2 3 | 3.2620 | 27.32 | 2 | 319.8 | 36.6 | 38.2 | 30.6 |
| 1 1 2 | 3.2581 | 27.35 | 2 | 220.3 | 17.3 | 23.0 | 11.1 |
| −1 2 2 | 3.2579 | 27.35 | 2 | 195.3 | 13.6 | 18.8 | 7.4 |
| 0 2 2 | 3.2360 | 27.54 | 2 | 205.9 | 14.9 | 6.5 | 0.9 |
| 0 1 6 | 3.1341 | 28.46 | 2 | 260.6 | 22.3 | 25.8 | 12.9 |
| 1 1 −4 | 3.1120 | 28.66 | 2 | 106.9 | 3.7 | 21.2 | 8.6 |
| 1 −2 4 | 3.0717 | 29.05 | 2 | 100.9 | 3.2 | 30.3 | 17.1 |
| 1 0 −6 | 3.0546 | 29.21 | 2 | 166.3 | 8.6 | 20.6 | 7.8 |
| 0 1 −7 | 3.0409 | 29.35 | 2 | 347.9 | 37.2 | 29.2 | 15.6 |
| 0 2 3 | 3.0347 | 29.41 | 2 | 183.7 | 10.3 | 19.6 | 7.0 |
| 0 2 −5 | 2.9313 | 30.47 | 2 | 195.3 | 10.8 | 26.9 | 12.3 |
| 1 −2 5 | 2.8628 | 31.22 | 2 | 132.2 | 4.7 | 20.7 | 7.0 |
| −1 2 4 | 2.8578 | 31.27 | 2 | 98.0 | 2.6 | 20.1 | 6.5 |
| 1 1 4 | 2.8475 | 31.39 | 2 | 152.9 | 6.2 | 37.7 | 22.9 |
| 0 0 8 | 2.7887 | 32.07 | 2 | 11.5 | 0.0 | 24.9 | 9.6 |
| 0 1 7 | 2.7794 | 32.18 | 2 | 156.5 | 6.2 | 8.6 | 1.1 |
| 0 2 −6 | 2.7173 | 32.94 | 2 | 137.4 | 4.5 | 22.6 | 7.5 |
| 0 1 −8 | 2.7041 | 33.10 | 2 | 170.0 | 6.9 | 31.1 | 14.1 |
| 2 −1 0 | 2.6412 | 33.91 | 2 | 372.1 | 31.2 | 21.0 | 6.1 |
| 0 1 8 | 2.4914 | 36.02 | 2 | 348.4 | 23.9 | 59.4 | 44.1 |
| 2 0 0 | 2.4763 | 36.25 | 2 | 100.7 | 2.0 | 27.9 | 9.6 |
| 2 −2 0 | 2.4671 | 36.39 | 2 | 90.6 | 1.6 | 23.0 | 6.5 |
| 2 −2 1 | 2.4600 | 36.50 | 2 | 124.9 | 3.0 | 32.2 | 12.6 |
| 2 0 1 | 2.4466 | 36.70 | 2 | 129.1 | 3.2 | 31.1 | 11.7 |
| −2 2 1 | 2.4443 | 36.74 | 2 | 71.3 | 1.0 | 21.9 | 5.8 |
| 1 2 −3 | 2.4383 | 36.83 | 2 | 170.9 | 5.5 | 33.0 | 13.1 |
| 1 1 6 | 2.4359 | 36.87 | 2 | 144.7 | 3.9 | 33.5 | 13.4 |
| 0 1 −9 | 2.4297 | 36.97 | 2 | 202.2 | 7.6 | 42.6 | 21.6 |
| −1 3 2 | 2.3640 | 38.03 | 2 | 143.2 | 3.6 | 27.1 | 8.3 |
| 0 3 1 | 2.2962 | 39.20 | 2 | 116.0 | 2.2 | 25.4 | 6.9 |
| 1 −2 8 | 2.2692 | 39.69 | 2 | 121.7 | 2.4 | 25.3 | 6.7 |
| 0 1 9 | 2.2542 | 39.96 | 2 | 359.2 | 20.2 | 60.1 | 37.4 |
| 0 3 −4 | 2.2532 | 39.98 | 2 | 321.9 | 16.2 | 59.1 | 36.1 |
| 1 −1 9 | 2.2416 | 40.20 | 2 | 79.2 | 1.0 | 24.7 | 6.2 |
| 0 3 2 | 2.2346 | 40.33 | 2 | 254.6 | 10.0 | 45.2 | 20.8 |
| 0 1 −10 | 2.2030 | 40.93 | 2 | 178.7 | 4.7 | 30.4 | 9.1 |
| 1 2 −6 | 2.1803 | 41.38 | 2 | 162.2 | 3.8 | 28.8 | 8.0 |
| 0 3 −5 | 2.1797 | 41.39 | 2 | 379.2 | 20.9 | 47.9 | 22.2 |
| 1 2 4 | 2.1796 | 41.39 | 2 | 118.0 | 2.0 | 24.4 | 5.8 |
| 2 −1 6 | 2.1398 | 42.20 | 2 | 111.3 | 1.7 | 28.9 | 7.9 |
| −2 2 5 | 2.1326 | 42.35 | 2 | 175.2 | 4.2 | 30.2 | 8.5 |
| 2 1 −1 | 2.1224 | 42.56 | 2 | 153.2 | 3.2 | 28.5 | 7.5 |
| 2 0 5 | 2.1168 | 42.68 | 2 | 208.4 | 5.9 | 40.3 | 14.9 |
| 2 0 −6 | 2.1150 | 42.72 | 2 | 260.6 | 9.2 | 43.8 | 17.6 |
| 2 1 −2 | 2.1104 | 42.82 | 2 | 211.2 | 6.0 | 37.5 | 12.9 |
| 2 −3 1 | 2.1065 | 42.90 | 2 | 148.9 | 3.0 | 27.3 | 6.8 |
| 2 −3 2 | 2.0906 | 43.24 | 2 | 262.5 | 9.1 | 47.9 | 20.6 |
| 2 1 1 | 2.0897 | 43.26 | 2 | 365.9 | 17.6 | 64.6 | 37.5 |
| 2 −2 6 | 2.0842 | 43.38 | 2 | 361.5 | 17.1 | 65.8 | 38.7 |
| −2 3 1 | 2.0827 | 43.41 | 2 | 233.2 | 7.1 | 41.7 | 15.6 |
| 2 1 −3 | 2.0802 | 43.47 | 2 | 178.8 | 4.2 | 27.2 | 6.6 |
| 1 0 −10 | 2.0770 | 43.54 | 2 | 178.9 | 4.1 | 26.2 | 6.1 |
| −1 3 5 | 2.0767 | 43.54 | 2 | 198.8 | 5.1 | 37.4 | 12.4 |
| 1 2 −7 | 2.0742 | 43.60 | 2 | 221.5 | 6.3 | 39.2 | 13.6 |
| 0 3 4 | 2.0695 | 43.71 | 2 | 225.9 | 6.6 | 33.8 | 10.1 |
| 2 −3 3 | 2.0574 | 43.98 | 2 | 232.0 | 6.8 | 38.8 | 13.1 |
| 2 1 2 | 2.0475 | 44.20 | 2 | 359.8 | 16.2 | 56.0 | 27.1 |
| −2 3 2 | 2.0448 | 44.26 | 2 | 357.4 | 15.9 | 54.4 | 25.5 |
| −2 2 6 | 2.0284 | 44.64 | 2 | 285.0 | 9.9 | 43.8 | 16.3 |
| 2 0 6 | 2.0111 | 45.04 | 2 | 265.7 | 8.5 | 38.8 | 12.6 |
| 2 0 −7 | 2.0092 | 45.09 | 2 | 439.7 | 23.1 | 67.4 | 38.0 |
| 1 0 10 | 1.9938 | 45.46 | 2 | 217.0 | 5.5 | 42.6 | 15.0 |
| −2 3 3 | 1.9928 | 45.48 | 2 | 217.9 | 5.6 | 30.7 | 7.7 |
| 0 2 −10 | 1.9926 | 45.48 | 2 | 146.4 | 2.5 | 33.0 | 8.9 |
| 2 −2 7 | 1.9793 | 45.81 | 2 | 355.6 | 14.6 | 47.4 | 18.3 |
| −1 3 6 | 1.9705 | 46.02 | 2 | 379.8 | 16.5 | 56.1 | 25.4 |
| 1 2 6 | 1.9659 | 46.14 | 2 | 432.9 | 21.3 | 68.0 | 37.2 |
| 1 −3 8 | 1.9473 | 46.60 | 2 | 384.6 | 16.4 | 65.5 | 33.9 |
| −2 1 8 | 1.9305 | 47.03 | 2 | 309.4 | 10.4 | 54.6 | 23.2 |
| −2 2 7 | 1.9236 | 47.21 | 2 | 182.5 | 3.6 | 27.2 | 5.7 |
| 0 2 9 | 1.9191 | 47.33 | 2 | 164.6 | 2.9 | 38.7 | 11.5 |
| 1 0 −11 | 1.9138 | 47.47 | 2 | 363.0 | 14.0 | 56.1 | 24.1 |
| 2 −1 8 | 1.9050 | 47.70 | 2 | 167.3 | 2.9 | 27.5 | 5.8 |
| 1 −1 11 | 1.8956 | 47.95 | 2 | 363.5 | 13.8 | 60.2 | 27.2 |
| 1 3 −1 | 1.8884 | 48.15 | 2 | 426.8 | 18.8 | 60.6 | 27.4 |
| 1 −4 1 | 1.8797 | 48.38 | 2 | 353.4 | 12.7 | 44.4 | 14.6 |
| 1 2 −9 | 1.8612 | 48.90 | 2 | 233.4 | 5.4 | 39.5 | 11.4 |
| −1 1 11 | 1.8567 | 49.02 | 2 | 212.8 | 4.5 | 37.1 | 10.0 |
| 0 2 −11 | 1.8538 | 49.11 | 2 | 174.1 | 3.0 | 30.9 | 6.9 |
| −1 4 1 | 1.8467 | 49.30 | 2 | 181.7 | 3.2 | 38.7 | 10.7 |
| 1 0 11 | 1.8419 | 49.44 | 2 | 194.2 | 3.7 | 31.4 | 7.0 |
| 0 2 10 | 1.7882 | 51.03 | 2 | 206.6 | 3.9 | 36.7 | 9.1 |
| 1 2 −10 | 1.7600 | 51.91 | 2 | 221.7 | 4.3 | 32.0 | 6.7 |
| 0 4 1 | 1.7314 | 52.83 | 2 | 153.6 | 2.0 | 31.4 | 6.3 |
| −3 1 3 | 1.7127 | 53.46 | 2 | 132.9 | 1.4 | 34.9 | 7.6 |
| 1 3 −7 | 1.7061 | 53.68 | 2 | 138.1 | 1.5 | 32.0 | 6.4 |
| 0 4 −5 | 1.7018 | 53.82 | 2 | 168.7 | 2.3 | 30.7 | 5.9 |
| 2 2 −5 | 1.6910 | 54.20 | 2 | 274.9 | 6.0 | 30.1 | 5.6 |
| −3 1 4 | 1.6818 | 54.52 | 2 | 224.4 | 3.9 | 41.1 | 10.3 |
| 0 2 11 | 1.6714 | 54.89 | 2 | 196.3 | 3.0 | 37.4 | 8.4 |
| −3 2 4 | 1.6654 | 55.10 | 2 | 343.3 | 8.9 | 59.8 | 21.4 |
| 0 4 −6 | 1.6637 | 55.16 | 2 | 176.3 | 2.4 | 32.0 | 6.1 |
| 0 4 3 | 1.6624 | 55.21 | 2 | 259.6 | 5.1 | 46.5 | 12.9 |
| 3 −1 4 | 1.6551 | 55.47 | 2 | 246.3 | 4.5 | 36.3 | 7.8 |
| 3 −3 1 | 1.6438 | 55.89 | 2 | 146.9 | 1.6 | 31.3 | 5.7 |
| 3 0 −3 | 1.6306 | 56.38 | 2 | 245.9 | 4.4 | 34.3 | 6.8 |
| 0 2 −13 | 1.6193 | 56.81 | 2 | 353.6 | 8.9 | 66.2 | 25.0 |
| 0 4 4 | 1.6180 | 56.86 | 2 | 291.4 | 6.0 | 52.5 | 15.7 |
| 3 −1 5 | 1.6125 | 57.07 | 2 | 213.3 | 3.2 | 36.3 | 7.4 |
| 3 0 −4 | 1.6070 | 57.28 | 2 | 146.6 | 1.5 | 38.2 | 8.2 |
| 0 1 −14 | 1.5955 | 57.74 | 2 | 178.1 | 2.2 | 43.1 | 10.3 |
| 1 1 12 | 1.5800 | 58.36 | 2 | 271.5 | 4.9 | 41.0 | 9.2 |
| 1 −4 9 | 1.5754 | 58.55 | 2 | 153.6 | 1.6 | 35.1 | 6.7 |
| 0 2 12 | 1.5670 | 58.89 | 2 | 178.0 | 2.1 | 35.5 | 6.8 |
| −1 2 13 | 1.4934 | 62.10 | 2 | 196.8 | 2.2 | 34.7 | 6.0 |
| 1 4 −7 | 1.4209 | 65.66 | 2 | 241.0 | 3.0 | 36.4 | 6.1 |
| 1 −5 7 | 1.4125 | 66.10 | 2 | 247.6 | 3.1 | 37.8 | 6.5 |
| 1 −5 8 | 1.3804 | 67.84 | 2 | 233.0 | 2.6 | 45.9 | 9.3 |
| 1 4 5 | 1.3710 | 68.37 | 2 | 221.7 | 2.3 | 36.1 | 5.7 |
| 3 1 −8 | 1.3607 | 68.96 | 2 | 191.1 | 1.7 | 36.9 | 5.8 |
| −3 4 6 | 1.3570 | 69.17 | 2 | 248.9 | 2.9 | 42.2 | 7.6 |
| 2 −1 14 | 1.3564 | 69.21 | 2 | 316.9 | 4.6 | 58.9 | 14.8 |
| 3 1 6 | 1.3526 | 69.43 | 2 | 257.3 | 3.0 | 41.3 | 7.3 |
| 2 2 −12 | 1.3439 | 69.95 | 2 | 254.1 | 2.9 | 55.7 | 13.1 |

### Limits

As a test, six supercells were drawn from the harmonic phonons' own distribution of displacements, with zero-point motion. This is the rms force that the harmonic constants miss in them, as a share of the whole, at the first of 100, 300 and 600 K where it passes 40%. A large share need not shift an element's mean frequency much.

| T (K) | All atoms of S12 | H | Zn | I |
| --- | --- | --- | --- | --- |
| 600 | 42% | 47% | 46% | 38% |

Texture, absorption, anomalous scattering and diffuse scattering are left out. With the force constants interpolated between the supercell's own wave vectors, S12 has imaginary modes down to 0.08i THz, which are left out of any sum that meets them. At q = (0, 1/8, 0) in the conventional cell's reciprocal axes, interpolation gives 0.08i THz, and a supercell that holds that wave vector gives 0.14 THz. So that mode is an artefact of the interpolation. In S12 42% of the rms force at 600 K isn't harmonic, so its values at that temperature and above are rough. No separate long-range electric term is added to the phonons, so the splitting of longitudinal from transverse optical modes is missing at Γ and rough near it. Ordinary hydrogen gives neutrons a large incoherent background, and the deuteride's strengths would differ.
